# Simulated properties of Tb2H5Cl, polymorph S1 (part 2 of 2)

The nominal charges in Tb2H5Cl are Tb +3, H -1 and Cl -1. A structure search gave the polymorphs and their orderings their names. “The learned potential” is the interatomic potential of that search. PET-MAD and PET-OMat are open learned potentials, and are named wherever they're used. These logs supplement a report on the compound, whose other calculations supply the inputs that aren't derived here.

S1, an ordered state, as relaxed in r²SCAN+rVV10 with no U, in fractional coordinates:
P1; a 6.385, b 6.385, c 16.503, α 93.7, β 93.7, γ 120.0
Tb 0.698 0.198 0.601
Tb 0.563 0.066 0.200
Tb 0.767 0.602 0.800
Tb 0.629 0.462 0.399
Tb 0.369 0.533 0.601
Tb 0.233 0.397 0.200
Tb 0.435 0.933 0.800
Tb 0.299 0.802 0.399
Tb 0.034 0.869 0.601
Tb 0.901 0.735 0.200
Tb 0.099 0.265 0.800
Tb 0.970 0.133 0.399
H 0.034 0.534 0.602
H 0.694 0.541 0.537
H 0.570 0.406 0.261
H 0.291 0.124 0.374
H 0.631 0.115 0.335
H 0.623 0.157 0.463
H 0.751 0.236 0.738
H 0.234 0.067 0.204
H 0.708 0.532 0.665
H 0.094 0.594 0.783
H 0.707 0.873 0.620
H 0.359 0.830 0.537
H 0.256 0.770 0.261
H 0.972 0.472 0.417
H 0.274 0.461 0.335
H 0.318 0.453 0.463
H 0.422 0.594 0.738
H 0.907 0.407 0.222
H 0.380 0.902 0.665
H 0.765 0.931 0.793
H 0.360 0.193 0.579
H 0.983 0.165 0.537
H 0.934 0.084 0.261
H 0.638 0.805 0.416
H 0.928 0.758 0.335
H 0.022 0.852 0.463
H 0.065 0.908 0.738
H 0.573 0.739 0.220
H 0.078 0.230 0.665
H 0.426 0.259 0.778
Cl 0.536 0.369 0.091
Cl 0.802 0.307 0.909
Cl 0.196 0.689 0.091
Cl 0.466 0.631 0.909
Cl 0.856 0.030 0.091
Cl 0.142 0.971 0.909
Tb has 10 or 11 H/Cl at 2.11–2.79 Å (uncounted ones from 2.58).
By those neighbours, the Tb polyhedra share corners, edges and faces with one another and form sheets. All the bonds between cations and anions together form sheets.

A calculation below may use another cell or other axes, or relax the structure again.

## Dopants in polymorph S1 of Tb₂H₅Cl

### The set-up

A dopant is useful if it takes a site as an ion of another charge, and leaves its spare electron or hole in a band. For each of the crystal's ions, the ion of one charge more or less that is nearest to it in tabulated radius, from a list of common dopants, was tried where one was near enough.

The supercell of 96 atoms, the settings of VASP's r²SCAN+rVV10, the formation energy and the crystal's chemical potentials are those of the native point defects. There the perfect cell's energy was −1121.1980 eV, and HSE06's band edges gave E_v = 2.475 eV and a gap of 1.01 eV.

### The dopants' chemical potentials

Each dopant is as rich as it can be without forming its pure element, or one of a few of its binaries with the crystal's elements. Its other compounds weren't calculated, and any that form first would raise its formation energy, so these values favour dissolving it. The transition levels don't depend on that. A substitute was tried ionised and neutral, and with one more carrier if the neutral one kept its first, since two carriers together can be cheaper than one.

VASP's last line for each pure dopant is this, with the cell that it's for.

```
Cd2     1 F= -.39443639E+02 E0= -.39441394E+02  d E =-.448998E-02
S32     1 F= -.25202777E+03 E0= -.25202777E+03  d E =-.457657E-12
Zr2     1 F= -.45072217E+02 E0= -.45066985E+02  d E =-.104633E-01
```

So for each atom they have −19.7207 eV for Cd, −7.8759 eV for S and −22.5335 eV for Zr.

For the binaries it printed these.

```
Cd1Cl2      1 F= -.35409028E+02 E0= -.35409028E+02  d E =-.670477E-23
Tb8S12      1 F= -.39083783E+03 E0= -.39083783E+03  d E =-.974369E-14
Tb5S7       1 F= -.23896951E+03 E0= -.23896495E+03  d E =-.912916E-02
Tb4S8       1 F= -.21142875E+03 E0= -.21142875E+03  d E =-.359581E-36
H16Zr4      1 F= -.15255648E+03 E0= -.15255318E+03  d E =-.659734E-02
Zr1H2       1 F= -.31288154E+02 E0= -.31284132E+02  d E =-.804559E-02
Zr2H2       1 F= -.53909698E+02 E0= -.53905719E+02  d E =-.795941E-02
Zr2Cl8      1 F= -.11251746E+03 E0= -.11251746E+03  d E =-.244122E-55
Zr6Cl18     1 F= -.28771149E+03 E0= -.28770889E+03  d E =-.520888E-02  mag=     2.0000
Zr1Cl2      1 F= -.40107429E+02 E0= -.40107429E+02  d E =-.842508E-49
```

A binary D_m X_n with a formation energy ΔH from the pure elements allows at most Δμ(D) = (ΔH − n Δμ(X))/m.

| Binary | ΔH (eV for its formula) | Most Δμ of the dopant, Cl-rich (eV) | Most Δμ of the dopant, Cl-poor (eV) |
|---|---|---|---|
| CdCl₂ | −3.79 | 1.22 | 2.46 |
| Tb₂S₃ | −12.13 | −2.01 | −3.08 |
| Tb₅S₇ | −28.96 | −1.96 | −3.11 |
| TbS₂ | −6.13 | −1.54 | −2.35 |
| ZrH₄ | −2.02 | −2.02 | 0.07 |
| ZrH₂ | −1.96 | −1.96 | −0.92 |
| ZrH | −1.02 | −1.02 | −0.50 |
| ZrCl₄ | −9.93 | 0.09 | 2.57 |
| ZrCl₃ | −7.57 | −0.06 | 1.81 |
| ZrCl₂ | −5.68 | −0.67 | 0.58 |

The lowest limit counts, and the pure element's is 0.

| Dopant | Δμ, Cl-rich (eV) | Δμ, Cl-poor (eV) |
|---|---|---|
| Cd | 0.00, by Cd | 0.00, by Cd |
| S | −2.01, by Tb₂S₃ | −3.11, by Tb₅S₇ |
| Zr | −2.02, by ZrH₄ | −0.92, by ZrH₂ |

### Choosing each dopant's site

Each was first relaxed on every distinct site, neutral, in the potential PET-OMat, which returned these energies in eV. A star marks a relaxation that hadn't ended. An element's distinct sites are numbered, and so are the voids between the atoms, the widest first.

| Dopant | Sites |
|---|---|
| Cd-on-Tb substitute | Tb1 −413.599; Tb2 −413.138; Tb3 −413.121; Tb4 −413.586; Tb5 −413.606; Tb6 −413.133; Tb7 −413.124; Tb8 −413.586; Tb9 −413.584; Tb10 −413.139; Tb11 −413.123; Tb12 −413.576 |
| S-on-Cl substitute | Cl1 −422.441; Cl2 −422.424; Cl3 −422.442; Cl4 −422.423; Cl5 −422.444; Cl6 −422.424 |
| Zr-on-Tb substitute | Tb1 −424.723; Tb2 −424.386; Tb3 −424.402; Tb4 −424.830; Tb5 −424.818; Tb6 −424.389; Tb7 −424.406; Tb8 −424.767; Tb9 −424.775; Tb10 −424.427; Tb11 −424.437; Tb12 −424.780 |

Together these 30 relaxations took 1 min of wall time on 60 CPU cores.

### The dopants, one by one

Each cell's orbitals, correction and error bar are found as for the native defects.

#### The Cd-on-Tb substitute, on site Tb5

##### Charge 0

VASP printed this energy after each step of the relaxation, in eV, and then these last iterations.

```
   1 F= -.11039513E+04 E0= -.11039513E+04  d E =-.355126E-05  mag=     0.9996
   1 F= -.11039845E+04 E0= -.11039845E+04  d E =-.110398E+04  mag=     1.0000
   2 F= -.11041692E+04 E0= -.11041692E+04  d E =-.110417E+04  mag=     1.0000
   3 F= -.11039112E+04 E0= -.11039112E+04  d E =-.110391E+04  mag=     0.9999
   4 F= -.11042692E+04 E0= -.11042692E+04  d E =-.110427E+04  mag=     1.0000
   5 F= -.11041016E+04 E0= -.11041016E+04  d E =-.110410E+04  mag=     1.0000
   6 F= -.11042857E+04 E0= -.11042857E+04  d E =-.110429E+04  mag=     1.0000
   7 F= -.11042472E+04 E0= -.11042472E+04  d E =-.110425E+04  mag=     1.0000
   8 F= -.11043054E+04 E0= -.11043054E+04  d E =-.110431E+04  mag=     1.0000
   9 F= -.11042807E+04 E0= -.11042807E+04  d E =-.110428E+04  mag=     1.0000
  10 F= -.11043113E+04 E0= -.11043113E+04  d E =-.110431E+04  mag=     1.0000
  11 F= -.11043080E+04 E0= -.11043080E+04  d E =-.110431E+04  mag=     1.0000
  12 F= -.11043116E+04 E0= -.11043116E+04  d E =-.110431E+04  mag=     1.0000
  13 F= -.11043080E+04 E0= -.11043080E+04  d E =-.110431E+04  mag=     1.0000
  14 F= -.11043136E+04 E0= -.11043136E+04  d E =-.110431E+04  mag=     1.0000
  15 F= -.11043090E+04 E0= -.11043090E+04  d E =-.110431E+04  mag=     1.0000
  16 F= -.11043143E+04 E0= -.11043143E+04  d E =-.110431E+04  mag=     1.0000
  17 F= -.11043073E+04 E0= -.11043073E+04  d E =-.110431E+04  mag=     1.0000
   1 F= -.11043073E+04 E0= -.11043073E+04  d E =-.809711E-06  mag=     1.0000

       N       E                     dE             d eps       ncg     rms          rms(c)
DAV:   1    -0.110430725885E+04   -0.11043E+04   -0.28040E-04   496   0.811E-02    0.237E-02
DAV:   2    -0.110430727437E+04   -0.15522E-04   -0.29509E-04   416   0.419E-02    0.397E-02
DAV:   3    -0.110430727166E+04    0.27127E-05   -0.27921E-05   416   0.141E-02    0.383E-02
DAV:   4    -0.110430727526E+04   -0.35942E-05   -0.64309E-06   416   0.659E-03
   1 F= -.11043073E+04 E0= -.11043073E+04  d E =-.809711E-06  mag=     1.0000

  free  energy   TOTEN  =     -1104.30727526 eV
  energy  without entropy=    -1104.30727445  energy(sigma->0) =    -1104.30727485
```

It started from PET-OMat's structure, with the bonds round one or two ions bent to hold the extra charge, slightly shaken. In 19 steps F fell by 0.36 eV, E0 ended at −1104.3073 eV, and the largest force ended at 0.162 eV/Å. The cell's moment is 1.00 μB. The relaxation and the second sampling of k took 12 min of wall time on 16 CPU cores.

Its atoms are H 1 to 60, Cl 61 to 72, Cd 73 and Tb 74 to 96. These are the relaxed atoms nearest to the defect, and any others that moved far or hold much spin, with the moments that VASP found in their spheres.

| Atom | From the defect (Å) | Offset x, y, z (Å) | Moved (Å) | Moment (μB) |
|---|---|---|---|---|
| Cd73 (the defect's) | 0.00 | 0.00 0.00 0.00 | 0.08 | 0.00 |
| H41 | 1.94 | −0.97 −1.67 0.18 | 0.34 | 0.00 |
| H31 | 1.96 | 1.96 −0.02 0.07 | 0.15 | 0.00 |
| H21 | 1.97 | −1.00 1.69 −0.17 | 0.21 | 0.00 |
| H46 | 2.17 | −0.10 0.10 −2.17 | 0.10 | 0.00 |
| H47 | 2.21 | −0.01 −0.04 2.21 | 0.13 | 0.02 |
| H42 | 2.53 | 1.09 −2.02 −1.06 | 0.32 | 0.00 |
| H59 | 2.62 | 1.16 2.07 1.11 | 0.42 | 0.02 |
| H9 | 2.65 | −2.39 0.02 1.14 | 0.25 | 0.01 |
| H2 | 2.74 | −2.51 −0.13 −1.09 | 0.39 | 0.00 |
| H52 | 2.75 | 1.31 2.16 −1.09 | 0.30 | 0.01 |
| H49 | 2.81 | 1.26 −2.24 1.13 | 0.30 | 0.01 |
| H30 | 3.63 | −1.11 1.80 2.96 | 0.03 | 0.01 |
| Tb93 | 3.65 | 3.10 −1.91 −0.01 | 0.08 | 0.00 |

VASP's levels round the last filled one were these, in eV.

```
 spin component 1
 k-point     1 :       0.2300   -0.1880    0.0830
  band No.  band energies     occupation
    177       0.5030      1.00000
    178       0.6379      1.00000
    179       0.7067      1.00000
    180       1.1556      1.00000
    181       1.6521      1.00000
    182       1.8264      0.99999
    183       3.8763      0.00000
    184       4.0496      0.00000
    185       4.7202      0.00000
    186       4.7630      0.00000
    187       4.8835      0.00000
    188       4.9378      0.00000
 spin component 2
 k-point     1 :       0.2300   -0.1880    0.0830
  band No.  band energies     occupation
    176       0.2386      1.00000
    177       0.5593      1.00000
    178       0.6923      1.00000
    179       0.7841      1.00000
    180       1.1940      1.00000
    181       1.7294      1.00000
    182       1.9500      0.00001
    183       3.8854      0.00000
    184       4.0608      0.00000
    185       4.7324      0.00000
    186       4.7747      0.00000
    187       4.8958      0.00000
```

The mean potential at the atoms differs from the perfect cell's so that +0.071 eV is added to each, and the perfect cell's highest filled level, 1.876 eV, is taken away. The shares are from VASP's projections on the atoms.

| Spin | Band | Level (eV) | Filling | Atoms spanned | Largest shares |
|---|---|---|---|---|---|
| up | 182 | 0.02 | 1.00 | 66 | H27 3%, H37 3% |
| up | 183 | 2.07 | 0.00 | 15.8 | Tb85 11%, Tb92 10%, Tb89 9% |
| down | 181 | −0.08 | 1.00 | 58.7 | Tb78 4%, Tb74 4%, Tb93 3% |
| down | 182 | 0.15 | 0.00 | 54.3 | H27 4%, H37 4%, Tb76 3% |

The orbital that holds the hole, or part of it, spans 54.3 atoms and lies near the valence band's edge, so the hole has gone to the band. From this start the defect doesn't localise that carrier, so this isn't counted as a charge state of its own. The carrier is taken as free, which leaves out any weaker binding.

##### Charge −1

VASP printed this energy after each step of the relaxation, in eV, and then these last iterations.

```
   1 F= -.11016839E+04 E0= -.11016839E+04  d E =-.812104E-29
   1 F= -.11001295E+04 E0= -.11001295E+04  d E =-.110013E+04
   2 F= -.11019938E+04 E0= -.11019938E+04  d E =-.110199E+04
   3 F= -.11022247E+04 E0= -.11022247E+04  d E =-.110222E+04
   4 F= -.11020640E+04 E0= -.11020640E+04  d E =-.110206E+04
   5 F= -.11023333E+04 E0= -.11023333E+04  d E =-.110233E+04
   6 F= -.11021754E+04 E0= -.11021754E+04  d E =-.110218E+04
   7 F= -.11023582E+04 E0= -.11023582E+04  d E =-.110236E+04
   8 F= -.11023297E+04 E0= -.11023297E+04  d E =-.110233E+04
   9 F= -.11023925E+04 E0= -.11023925E+04  d E =-.110239E+04
  10 F= -.11023656E+04 E0= -.11023656E+04  d E =-.110237E+04
  11 F= -.11023915E+04 E0= -.11023915E+04  d E =-.110239E+04
  12 F= -.11023899E+04 E0= -.11023899E+04  d E =-.110239E+04
  13 F= -.11023819E+04 E0= -.11023819E+04  d E =-.110238E+04
  14 F= -.11023927E+04 E0= -.11023927E+04  d E =-.110239E+04
  15 F= -.11023821E+04 E0= -.11023821E+04  d E =-.110238E+04
  16 F= -.11023894E+04 E0= -.11023894E+04  d E =-.110239E+04
   1 F= -.11023893E+04 E0= -.11023893E+04  d E =-.222566E-28

       N       E                     dE             d eps       ncg     rms          rms(c)
DAV:   1    -0.110238929473E+04   -0.11024E+04   -0.79619E-04   320   0.155E-01    0.437E-02
DAV:   2    -0.110238933426E+04   -0.39536E-04   -0.86000E-04   344   0.724E-02    0.716E-02
DAV:   3    -0.110238932400E+04    0.10262E-04   -0.44954E-05   208   0.194E-02    0.641E-02
DAV:   4    -0.110238929329E+04    0.30711E-04   -0.22060E-05   208   0.243E-02
   1 F= -.11023893E+04 E0= -.11023893E+04  d E =-.222566E-28

  free  energy   TOTEN  =     -1102.38929329 eV
  energy  without entropy=    -1102.38929329  energy(sigma->0) =    -1102.38929329
```

At this charge every ion could keep its nominal one. It started from the perfect crystal's positions, slightly shaken. In 18 steps F fell by 0.71 eV, E0 ended at −1102.3893 eV, and the largest force ended at 0.276 eV/Å. Its electrons are even in number, and this run had no unpaired spins. The relaxation and the second sampling of k took 11 min of wall time on 16 CPU cores.

Its atoms are H 1 to 60, Cl 61 to 72, Cd 73 and Tb 74 to 96. These are the relaxed atoms nearest to the defect, and any others that moved far.

| Atom | From the defect (Å) | Offset x, y, z (Å) | Moved (Å) |
|---|---|---|---|
| Cd73 (the defect's) | 0.00 | 0.00 0.00 0.00 | 0.09 |
| H41 | 1.94 | −0.96 −1.67 0.17 | 0.32 |
| H31 | 1.98 | 1.97 −0.03 −0.06 | 0.12 |
| H21 | 1.98 | −1.01 1.68 −0.25 | 0.19 |
| H47 | 2.13 | 0.00 −0.05 2.13 | 0.14 |
| H46 | 2.23 | −0.10 0.09 −2.23 | 0.10 |
| H42 | 2.56 | 1.06 −2.04 −1.12 | 0.30 |
| H59 | 2.57 | 1.14 2.05 1.04 | 0.40 |
| H9 | 2.64 | −2.42 0.02 1.06 | 0.27 |
| H2 | 2.73 | −2.47 −0.17 −1.15 | 0.35 |
| H49 | 2.78 | 1.27 −2.23 1.07 | 0.30 |
| H52 | 2.81 | 1.33 2.20 −1.14 | 0.35 |
| H30 | 3.56 | −1.10 1.79 2.87 | 0.02 |
| H40 | 3.61 | 2.10 −0.06 2.94 | 0.01 |

VASP's levels round the last filled one were these, in eV.

```
 k-point     1 :       0.2300   -0.1880    0.0830
  band No.  band energies     occupation
    177       0.5310      2.00000
    178       0.6940      2.00000
    179       0.7425      2.00000
    180       1.1219      2.00000
    181       1.6317      2.00000
    182       1.8599      2.00000
    183       3.8597      0.00000
    184       4.0442      0.00000
    185       4.7227      0.00000
    186       4.7354      0.00000
    187       4.8374      0.00000
    188       4.9225      0.00000
```

The mean potential at the atoms differs from the perfect cell's so that +0.039 eV is added to each, and the perfect cell's highest filled level, 1.876 eV, is taken away. The shares are from VASP's projections on the atoms.

| Band | Level (eV) | Filling | Atoms spanned | Largest shares |
|---|---|---|---|---|
| 182 | 0.02 | 1.00 | 55.2 | H27 3%, H37 3%, Tb76 3% |
| 183 | 2.02 | 0.00 | 16.1 | Tb85 12%, Tb92 10%, Tb89 9% |

VASP's potentials at the atoms were these, in eV.

```
       1 -34.9105       2 -34.7549       3 -35.0744       4 -35.1920       5 -35.2329
       6 -35.0787       7 -34.8950       8 -35.2719       9 -34.8165      10 -35.0382
      11 -34.7932      12 -34.8483      13 -35.0922      14 -35.1141      15 -35.1417
      16 -34.9676      17 -34.8916      18 -35.2100      19 -34.8486      20 -34.9994
      21 -35.0587      22 -34.8924      23 -35.0614      24 -35.2283      25 -35.1485
      26 -34.9625      27 -34.9040      28 -35.2377      29 -34.9109      30 -34.9851
      31 -35.0220      32 -34.7998      33 -35.0860      34 -35.1080      35 -35.1722
      36 -34.9529      37 -34.9067      38 -35.2407      39 -34.8697      40 -35.0282
      41 -35.0858      42 -34.6615      43 -35.0481      44 -35.1463      45 -35.1495
      46 -34.8356      47 -34.8117      48 -35.2104      49 -34.9679      50 -35.0684
      51 -34.8664      52 -34.7846      53 -35.0600      54 -35.1458      55 -35.1955
      56 -35.0370      57 -34.9103      58 -35.2227      59 -34.7855      60 -35.0706
      61 -96.8272      62 -96.6793      63 -96.8288      64 -96.6487      65 -96.8256
      66 -96.6889      67 -96.8189      68 -96.6891      69 -96.8232      70 -96.6298
      71 -96.8339      72 -96.6851      73 -44.3886      74 -40.3890      75 -40.7978
      76 -40.6169      77 -40.6103      78 -40.3518      79 -40.7827      80 -40.5737
      81 -40.5675      82 -40.3579      83 -40.7998      84 -40.6127      85 -40.6251
      86 -40.3454      87 -40.7880      88 -40.5904      89 -40.5793      90 -40.7992
      91 -40.6221      92 -40.6257      93 -40.4045      94 -40.7893      95 -40.5967
      96 -40.6377
```

The point-charge model gives +0.124 eV for the images. Beyond 3.19 Å the 84 far atoms' potentials differ from the model's by +0.040 V, with a scatter of 0.080 V. So E_corr = 0.124 − (−1)(0.040) = +0.163 eV.

E_defect − E_perfect = −1102.3893 − (−1121.1980) = 18.809 eV.

With the second sampling of k the same atoms gave this.

```
   1 F= -.11001318E+04 E0= -.11001318E+04  d E =-.502948E-25
```

There the difference is −1100.1318 − (−1118.8398) = 18.708 eV. The error bar is √(0.101² + 0.080² + 0.009²), which is rounded to 0.13 eV.

Against the pure elements, with E_F = 0, E_f = 18.809 + (0.163) + (−30.975) − (−19.721) + (−1)(2.475) = 5.24 ± 0.13 eV. It becomes 5.24 + (−3.05) − (0.00) = 2.19 eV when Cl-rich and 5.24 + (−1.44) − (0.00) = 3.80 eV when Cl-poor.

##### Its transition levels

Only charge −1 counts as a state of its own, so no level is found.

#### The S-on-Cl substitute, on site Cl5

##### Charge 0

VASP printed this energy after each step of the relaxation, in eV, and then these last iterations.

```
   1 F= -.11200797E+04 E0= -.11200797E+04  d E =-.150451E-07  mag=     1.0000
   1 F= -.11195815E+04 E0= -.11195815E+04  d E =-.111958E+04  mag=     1.0000
   2 F= -.11203754E+04 E0= -.11203754E+04  d E =-.112038E+04  mag=     1.0000
   3 F= -.11200500E+04 E0= -.11200500E+04  d E =-.112005E+04  mag=     1.0000
   4 F= -.11204635E+04 E0= -.11204635E+04  d E =-.112046E+04  mag=     1.0000
   5 F= -.11203517E+04 E0= -.11203517E+04  d E =-.112035E+04  mag=     1.0000
   6 F= -.11204884E+04 E0= -.11204884E+04  d E =-.112049E+04  mag=     1.0000
   7 F= -.11204145E+04 E0= -.11204145E+04  d E =-.112041E+04  mag=     1.0000
   8 F= -.11205062E+04 E0= -.11205062E+04  d E =-.112051E+04  mag=     1.0000
   9 F= -.11204910E+04 E0= -.11204910E+04  d E =-.112049E+04  mag=     1.0000
  10 F= -.11205037E+04 E0= -.11205037E+04  d E =-.112050E+04  mag=     1.0000
  11 F= -.11204771E+04 E0= -.11204771E+04  d E =-.112048E+04  mag=     1.0000
  12 F= -.11205100E+04 E0= -.11205100E+04  d E =-.112051E+04  mag=     1.0000
  13 F= -.11204994E+04 E0= -.11204994E+04  d E =-.112050E+04  mag=     1.0000
  14 F= -.11205097E+04 E0= -.11205097E+04  d E =-.112051E+04  mag=     1.0000
  15 F= -.11204933E+04 E0= -.11204933E+04  d E =-.112049E+04  mag=     1.0000
   1 F= -.11204933E+04 E0= -.11204933E+04  d E =-.260778E-07  mag=     1.0000
   1 F= -.11205100E+04 E0= -.11205100E+04  d E =-.311317E-07  mag=     1.0000

       N       E                     dE             d eps       ncg     rms          rms(c)
...
DAV:   2    -0.112064884085E+04    0.30128E+00   -0.16800E+00   800   0.379E+00    0.246E+00
DAV:   3    -0.112051680475E+04    0.13204E+00   -0.44443E-01   848   0.199E+00    0.175E+00
DAV:   4    -0.112050735155E+04    0.94532E-02   -0.20418E-01   856   0.131E+00    0.102E+00
DAV:   5    -0.112050986823E+04   -0.25167E-02   -0.48293E-02   928   0.671E-01    0.454E-01
DAV:   6    -0.112051017487E+04   -0.30664E-03   -0.77644E-03   800   0.234E-01    0.375E-01
DAV:   7    -0.112051000992E+04    0.16495E-03   -0.18829E-03   816   0.126E-01
   1 F= -.11205100E+04 E0= -.11205100E+04  d E =-.311317E-07  mag=     1.0000

  free  energy   TOTEN  =     -1120.51000992 eV
  energy  without entropy=    -1120.51000989  energy(sigma->0) =    -1120.51000991
```

It started from PET-OMat's structure, with the bonds round one or two ions bent to hold the extra charge, slightly shaken. In 18 steps F fell by 0.43 eV, E0 ended at −1120.5100 eV, and the largest force ended at 0.121 eV/Å. The cell's moment is 1.00 μB. The relaxation and the second sampling of k took 18 min of wall time on 16 CPU cores.

Its atoms are H 1 to 60, S 61, Cl 62 to 72 and Tb 73 to 96. These are the relaxed atoms nearest to the defect, and any others that moved far or hold much spin, with the moments that VASP found in their spheres.

| Atom | From the defect (Å) | Offset x, y, z (Å) | Moved (Å) | Moment (μB) |
|---|---|---|---|---|
| S61 (the defect's) | 0.00 | 0.00 0.00 0.00 | 0.06 | 0.05 |
| Tb86 | 2.65 | 2.05 0.00 1.68 | 0.07 | 0.00 |
| Tb82 | 2.68 | −1.07 1.80 1.68 | 0.07 | 0.01 |
| Tb90 | 2.69 | −1.08 −1.80 1.68 | 0.07 | 0.01 |
| H53 | 2.79 | −0.10 0.00 2.79 | 0.07 | 0.03 |
| H8 | 2.96 | −2.19 0.00 2.00 | 0.20 | 0.02 |
| H58 | 3.02 | 1.05 1.86 2.14 | 0.08 | 0.01 |
| H48 | 3.04 | 1.05 −1.86 2.15 | 0.07 | 0.01 |
| Cl70 | 3.67 | −0.01 −3.67 −0.05 | 0.06 | 0.01 |
| Cl62 | 3.69 | −0.06 3.69 −0.05 | 0.05 | 0.01 |
| Cl68 | 3.70 | 3.17 −1.90 −0.06 | 0.05 | 0.01 |
| Cl71 | 3.70 | 1.04 1.86 −3.03 | 0.01 | 0.00 |
| Cl69 | 3.72 | 1.05 −1.89 −3.03 | 0.01 | 0.00 |
| Cl67 | 3.75 | −2.20 −0.02 −3.03 | 0.01 | 0.00 |

VASP's levels round the last filled one were these, in eV.

```
 spin component 1
 k-point     1 :       0.2300   -0.1880    0.0830
  band No.  band energies     occupation
    175       0.8725      1.00000
    176       1.0527      1.00000
    177       1.2509      1.00000
    178       1.4443      1.00000
    179       1.6109      1.00000
    180       1.9135      1.00000
    181       3.6744      0.00000
    182       3.8336      0.00000
    183       4.5868      0.00000
    184       4.6740      0.00000
    185       4.7608      0.00000
    186       4.8269      0.00000
 spin component 2
 k-point     1 :       0.2300   -0.1880    0.0830
  band No.  band energies     occupation
    174       0.6804      1.00000
    175       0.9020      1.00000
    176       1.1851      1.00000
    177       1.3035      1.00000
    178       1.4919      1.00000
    179       1.6747      1.00000
    180       2.0566      0.00000
    181       3.6842      0.00000
    182       3.8439      0.00000
    183       4.5994      0.00000
    184       4.6838      0.00000
    185       4.7719      0.00000
```

The mean potential at the atoms differs from the perfect cell's so that +0.072 eV is added to each, and the perfect cell's highest filled level, 1.876 eV, is taken away. The shares are from VASP's projections on the atoms.

| Spin | Band | Level (eV) | Filling | Atoms spanned | Largest shares |
|---|---|---|---|---|---|
| up | 180 | 0.11 | 1.00 | 51.2 | S61 6%, H43 3%, H53 3% |
| up | 181 | 1.87 | 0.00 | 17.1 | Tb84 8%, Tb93 8%, Tb81 8% |
| down | 179 | −0.13 | 1.00 | 7.2 | S61 36%, Tb90 6%, Tb82 5% |
| down | 180 | 0.25 | 0.00 | 44 | S61 7%, H43 4%, H33 4% |

The orbital that holds the hole, or part of it, spans 44 atoms and lies near the valence band's edge, so the hole has gone to the band. From this start the defect doesn't localise that carrier, so this isn't counted as a charge state of its own. The carrier is taken as free, which leaves out any weaker binding.

##### Charge −1

VASP printed this energy after each step of the relaxation, in eV, and then these last iterations.

```
   1 F= -.11181944E+04 E0= -.11181944E+04  d E =-.660738E-12
   1 F= -.11168156E+04 E0= -.11168156E+04  d E =-.111682E+04
   2 F= -.11183693E+04 E0= -.11183693E+04  d E =-.111837E+04
   3 F= -.11181147E+04 E0= -.11181147E+04  d E =-.111811E+04
   4 F= -.11183873E+04 E0= -.11183873E+04  d E =-.111839E+04
   5 F= -.11183323E+04 E0= -.11183323E+04  d E =-.111833E+04
   6 F= -.11184652E+04 E0= -.11184652E+04  d E =-.111847E+04
   7 F= -.11183712E+04 E0= -.11183712E+04  d E =-.111837E+04
   8 F= -.11184735E+04 E0= -.11184735E+04  d E =-.111847E+04
   9 F= -.11184542E+04 E0= -.11184542E+04  d E =-.111845E+04
  10 F= -.11184640E+04 E0= -.11184640E+04  d E =-.111846E+04
  11 F= -.11184234E+04 E0= -.11184234E+04  d E =-.111842E+04
  12 F= -.11184823E+04 E0= -.11184823E+04  d E =-.111848E+04
  13 F= -.11184553E+04 E0= -.11184553E+04  d E =-.111846E+04
  14 F= -.11184809E+04 E0= -.11184809E+04  d E =-.111848E+04
  15 F= -.11184829E+04 E0= -.11184829E+04  d E =-.111848E+04
  16 F= -.11184703E+04 E0= -.11184703E+04  d E =-.111847E+04
  17 F= -.11184828E+04 E0= -.11184828E+04  d E =-.111848E+04
  18 F= -.11184565E+04 E0= -.11184565E+04  d E =-.111846E+04
  19 F= -.11184870E+04 E0= -.11184870E+04  d E =-.111849E+04
   1 F= -.11184870E+04 E0= -.11184870E+04  d E =-.104536E-34

       N       E                     dE             d eps       ncg     rms          rms(c)
DAV:   1    -0.111848701934E+04   -0.11185E+04   -0.83216E-04   352   0.154E-01    0.466E-02
DAV:   2    -0.111848702447E+04   -0.51309E-05   -0.58413E-04   312   0.617E-02    0.593E-02
DAV:   3    -0.111848700918E+04    0.15293E-04   -0.47225E-05   216   0.211E-02    0.484E-02
DAV:   4    -0.111848696715E+04    0.42035E-04   -0.57111E-05   232   0.405E-02
   1 F= -.11184870E+04 E0= -.11184870E+04  d E =-.104536E-34

  free  energy   TOTEN  =     -1118.48696715 eV
  energy  without entropy=    -1118.48696715  energy(sigma->0) =    -1118.48696715
```

At this charge every ion could keep its nominal one. It started from the perfect crystal's positions, slightly shaken. In 21 steps F fell by 0.29 eV, E0 ended at −1118.4870 eV, and the largest force ended at 0.117 eV/Å. Its electrons are even in number, and this run had no unpaired spins. The relaxation and the second sampling of k took 14 min of wall time on 16 CPU cores.

Its atoms are H 1 to 60, S 61, Cl 62 to 72 and Tb 73 to 96. These are the relaxed atoms nearest to the defect, and any others that moved far.

| Atom | From the defect (Å) | Offset x, y, z (Å) | Moved (Å) |
|---|---|---|---|
| S61 (the defect's) | 0.00 | 0.00 0.00 0.00 | 0.06 |
| Tb86 | 2.66 | 2.06 0.01 1.68 | 0.05 |
| Tb90 | 2.68 | −1.08 −1.78 1.68 | 0.07 |
| Tb82 | 2.68 | −1.07 1.79 1.68 | 0.06 |
| H53 | 2.79 | −0.13 0.00 2.79 | 0.06 |
| H8 | 2.88 | −2.20 0.01 1.87 | 0.09 |
| H58 | 3.01 | 1.05 1.86 2.13 | 0.07 |
| H48 | 3.05 | 1.05 −1.87 2.17 | 0.10 |
| Cl70 | 3.66 | −0.02 −3.66 −0.06 | 0.04 |
| Cl68 | 3.69 | 3.15 −1.92 −0.06 | 0.04 |
| Cl62 | 3.69 | −0.08 3.69 −0.06 | 0.04 |
| Cl71 | 3.73 | 1.04 1.87 −3.05 | 0.02 |
| Cl69 | 3.74 | 1.06 −1.88 −3.05 | 0.02 |
| Cl67 | 3.76 | −2.20 −0.01 −3.05 | 0.02 |

VASP's levels round the last filled one were these, in eV.

```
 k-point     1 :       0.2300   -0.1880    0.0830
  band No.  band energies     occupation
    175       0.7858      2.00000
    176       1.2690      2.00000
    177       1.4429      2.00000
    178       1.4789      2.00000
    179       1.7596      2.00000
    180       1.9873      2.00000
    181       3.6823      0.00000
    182       3.8250      0.00000
    183       4.5739      0.00000
    184       4.6263      0.00000
    185       4.7175      0.00000
    186       4.7911      0.00000
```

The mean potential at the atoms differs from the perfect cell's so that +0.047 eV is added to each, and the perfect cell's highest filled level, 1.876 eV, is taken away. The shares are from VASP's projections on the atoms.

| Band | Level (eV) | Filling | Atoms spanned | Largest shares |
|---|---|---|---|---|
| 180 | 0.16 | 1.00 | 32.4 | S61 12%, Tb82 4%, Tb90 4% |
| 181 | 1.85 | 0.00 | 16.7 | Tb93 8%, Tb81 8%, Tb77 8% |

VASP's potentials at the atoms were these, in eV.

```
       1 -35.2916       2 -35.1148       3 -34.6692       4 -35.1390       5 -35.0642
       6 -35.0498       7 -35.1378       8 -34.7191       9 -35.2461      10 -35.2276
      11 -35.3065      12 -35.1160      13 -34.7309      14 -35.1036      15 -35.0711
      16 -35.1053      17 -35.1273      18 -34.7149      19 -35.2610      20 -35.2620
      21 -35.2956      22 -35.1218      23 -34.8576      24 -35.0993      25 -34.9381
      26 -35.0967      27 -35.0851      28 -34.8517      29 -35.2531      30 -35.2143
      31 -35.2890      32 -35.1259      33 -34.7225      34 -35.1889      35 -34.9665
      36 -35.0947      37 -35.1104      38 -34.6943      39 -35.2669      40 -35.2082
      41 -35.2921      42 -35.0997      43 -34.6950      44 -35.0764      45 -34.9271
      46 -35.0706      47 -35.0728      48 -34.6899      49 -35.2542      50 -35.2484
      51 -35.3211      52 -35.1112      53 -34.6971      54 -35.1084      55 -35.0604
      56 -35.0870      57 -35.1195      58 -34.5448      59 -35.2016      60 -35.2448
      61 -89.6437      62 -96.2907      63 -96.8019      64 -96.3867      65 -96.8118
      66 -96.4702      67 -96.7394      68 -96.3617      69 -96.7401      70 -96.2694
      71 -96.7273      72 -96.8024      73 -40.7693      74 -40.3722      75 -40.8000
      76 -40.5914      77 -40.7643      78 -40.3993      79 -40.8003      80 -40.5925
      81 -40.7500      82 -40.0424      83 -40.8136      84 -40.5954      85 -40.7606
      86 -40.0311      87 -40.8040      88 -40.5967      89 -40.7498      90 -40.0465
      91 -40.8036      92 -40.5995      93 -40.7679      94 -40.3893      95 -40.7890
      96 -40.5366
```

The point-charge model gives +0.124 eV for the images. Beyond 3.19 Å the 88 far atoms' potentials differ from the model's by +0.016 V, with a scatter of 0.125 V. So E_corr = 0.124 − (−1)(0.016) = +0.139 eV.

E_defect − E_perfect = −1118.4870 − (−1121.1980) = 2.711 eV.

With the second sampling of k the same atoms gave this.

```
   1 F= -.11162323E+04 E0= -.11162323E+04  d E =-.473256E-19
```

There the difference is −1116.2323 − (−1118.8398) = 2.608 eV. The error bar is √(0.103² + 0.125² + 0.006²), which is rounded to 0.16 eV.

Against the pure elements, with E_F = 0, E_f = 2.711 + (0.139) + (−5.949) − (−7.876) + (−1)(2.475) = 2.30 ± 0.16 eV. It becomes 2.30 + (−2.50) − (−2.01) = 1.81 eV when Cl-rich and 2.30 + (−3.13) − (−3.11) = 2.29 eV when Cl-poor.

##### Its transition levels

Only charge −1 counts as a state of its own, so no level is found.

#### The Zr-on-Tb substitute, on site Tb4

##### Charge +1

VASP printed this energy after each step of the relaxation, in eV, and then these last iterations.

```
   1 F= -.11140269E+04 E0= -.11140269E+04  d E =-.189513E-26
   1 F= -.11134261E+04 E0= -.11134261E+04  d E =-.111343E+04
   2 F= -.11145708E+04 E0= -.11145708E+04  d E =-.111457E+04
   3 F= -.11144553E+04 E0= -.11144553E+04  d E =-.111446E+04
   4 F= -.11147459E+04 E0= -.11147459E+04  d E =-.111475E+04
   5 F= -.11144639E+04 E0= -.11144639E+04  d E =-.111446E+04
   6 F= -.11148805E+04 E0= -.11148805E+04  d E =-.111488E+04
   7 F= -.11146219E+04 E0= -.11146219E+04  d E =-.111462E+04
   8 F= -.11149308E+04 E0= -.11149308E+04  d E =-.111493E+04
   9 F= -.11147422E+04 E0= -.11147422E+04  d E =-.111474E+04
  10 F= -.11149490E+04 E0= -.11149490E+04  d E =-.111495E+04
  11 F= -.11148976E+04 E0= -.11148976E+04  d E =-.111490E+04
  12 F= -.11149580E+04 E0= -.11149580E+04  d E =-.111496E+04
  13 F= -.11149523E+04 E0= -.11149523E+04  d E =-.111495E+04
  14 F= -.11149338E+04 E0= -.11149338E+04  d E =-.111493E+04
  15 F= -.11149569E+04 E0= -.11149569E+04  d E =-.111496E+04
  16 F= -.11149303E+04 E0= -.11149303E+04  d E =-.111493E+04
  17 F= -.11149858E+04 E0= -.11149858E+04  d E =-.111499E+04
  18 F= -.11149781E+04 E0= -.11149781E+04  d E =-.111498E+04
  19 F= -.11149796E+04 E0= -.11149796E+04  d E =-.111498E+04
  20 F= -.11149685E+04 E0= -.11149685E+04  d E =-.111497E+04
  21 F= -.11149787E+04 E0= -.11149787E+04  d E =-.111498E+04
  22 F= -.11149700E+04 E0= -.11149700E+04  d E =-.111497E+04
  23 F= -.11149870E+04 E0= -.11149870E+04  d E =-.111499E+04
  24 F= -.11149501E+04 E0= -.11149501E+04  d E =-.111495E+04
   1 F= -.11149870E+04 E0= -.11149870E+04  d E =-.430710E-54

       N       E                     dE             d eps       ncg     rms          rms(c)
...
DAV:   5    -0.111498984097E+04   -0.16255E-01   -0.19498E-01   504   0.138E+00    0.966E-01
DAV:   6    -0.111498670947E+04    0.31315E-02   -0.63590E-02   416   0.732E-01    0.745E-01
DAV:   7    -0.111498743035E+04   -0.72088E-03   -0.20793E-02   456   0.377E-01    0.289E-01
DAV:   8    -0.111498684520E+04    0.58515E-03   -0.38508E-03   504   0.201E-01    0.134E-01
DAV:   9    -0.111498708371E+04   -0.23851E-03   -0.30518E-03   352   0.106E-01    0.162E-01
DAV:  10    -0.111498697737E+04    0.10634E-03   -0.19805E-04   232   0.530E-02
   1 F= -.11149870E+04 E0= -.11149870E+04  d E =-.430710E-54

  free  energy   TOTEN  =     -1114.98697737 eV
  energy  without entropy=    -1114.98697737  energy(sigma->0) =    -1114.98697737
```

At this charge every ion could keep its nominal one. It started from the perfect crystal's positions, slightly shaken. In 26 steps F fell by 0.96 eV, E0 ended at −1114.9870 eV, and the largest force ended at 0.245 eV/Å. Its electrons are even in number, and this run had no unpaired spins. The relaxation and the second sampling of k took 11 min of wall time on 16 CPU cores.

Its atoms are H 1 to 60, Cl 61 to 72, Zr 73 and Tb 74 to 96. These are the relaxed atoms nearest to the defect, and any others that moved far.

| Atom | From the defect (Å) | Offset x, y, z (Å) | Moved (Å) |
|---|---|---|---|
| Zr73 (the defect's) | 0.00 | 0.00 0.00 0.00 | 0.16 |
| H34 | 1.94 | 0.93 1.64 −0.50 | 0.11 |
| H36 | 1.99 | −0.65 1.54 1.09 | 0.30 |
| H16 | 2.02 | 1.69 0.26 1.08 | 0.30 |
| H44 | 2.06 | −2.02 −0.13 0.40 | 0.21 |
| H24 | 2.07 | 0.90 −1.83 0.29 | 0.19 |
| H33 | 2.09 | −0.03 −0.11 −2.09 | 0.13 |
| H32 | 2.10 | −0.08 −0.45 2.05 | 0.25 |
| H35 | 2.13 | −1.17 1.51 −0.93 | 0.22 |
| H15 | 2.21 | 1.99 −0.20 −0.93 | 0.15 |
| H55 | 2.27 | −1.08 −1.78 −0.92 | 0.14 |
| H56 | 3.04 | −1.43 −2.41 1.16 | 0.26 |
| Tb85 | 3.53 | 3.07 1.73 0.06 | 0.05 |
| Tb92 | 3.57 | −0.04 3.57 0.06 | 0.08 |

VASP's levels round the last filled one were these, in eV.

```
 k-point     1 :       0.2300   -0.1880    0.0830
  band No.  band energies     occupation
    176       0.3836      2.00000
    177       0.4617      2.00000
    178       0.7285      2.00000
    179       0.8067      2.00000
    180       1.5658      2.00000
    181       1.9162      2.00000
    182       3.7202      0.00000
    183       3.8536      0.00000
    184       4.4782      0.00000
    185       4.5158      0.00000
    186       4.6370      0.00000
    187       4.6811      0.00000
```

The mean potential at the atoms differs from the perfect cell's so that −0.038 eV is added to each, and the perfect cell's highest filled level, 1.876 eV, is taken away. The shares are from VASP's projections on the atoms.

| Band | Level (eV) | Filling | Atoms spanned | Largest shares |
|---|---|---|---|---|
| 181 | 0.00 | 1.00 | 61.3 | H7 3%, H27 3%, H57 3% |
| 182 | 1.81 | 0.00 | 13.5 | Zr73 15%, Tb85 13%, Tb92 8% |

VASP's potentials at the atoms were these, in eV.

```
       1 -34.9830       2 -34.9293       3 -34.8793       4 -35.2678       5 -35.1142
       6 -35.0954       7 -34.6937       8 -34.8918       9 -34.8263      10 -34.7473
      11 -35.0666      12 -34.9404      13 -34.8910      14 -35.1200      15 -35.3512
      16 -35.4786      17 -34.7601      18 -34.9689      19 -34.9253      20 -34.7472
      21 -34.9030      22 -35.0246      23 -34.9106      24 -35.3304      25 -35.0546
      26 -34.9802      27 -34.6821      28 -34.9949      29 -34.8722      30 -34.7763
      31 -34.8559      32 -35.0230      33 -35.2023      34 -35.6897      35 -35.3976
      36 -35.3978      37 -34.7778      38 -34.9237      39 -34.9224      40 -34.7738
      41 -34.9523      42 -34.9603      43 -34.9392      44 -35.3018      45 -35.1170
      46 -35.0232      47 -34.6774      48 -34.9929      49 -34.8710      50 -34.6672
      51 -34.9818      52 -34.8389      53 -34.9246      54 -35.0838      55 -35.2274
      56 -34.9895      57 -34.6883      58 -34.9936      59 -34.8344      60 -34.7684
      61 -96.4962      62 -96.3120      63 -96.5090      64 -96.3147      65 -96.4989
      66 -96.3067      67 -96.5693      68 -96.3102      69 -96.4936      70 -96.3041
      71 -96.4852      72 -96.3144      73 -86.9836      74 -40.5003      75 -40.5867
      76 -40.3554      77 -40.7718      78 -40.5785      79 -40.6234      80 -40.3753
      81 -40.6886      82 -40.4709      83 -40.5775      84 -40.3518      85 -40.7724
      86 -40.4537      87 -40.6300      88 -40.3944      89 -40.4223      90 -40.5896
      91 -40.3544      92 -40.7370      93 -40.4856      94 -40.6176      95 -40.3700
      96 -40.6959
```

The point-charge model gives +0.124 eV for the images. Beyond 3.19 Å the 84 far atoms' potentials differ from the model's by −0.059 V, with a scatter of 0.065 V. So E_corr = 0.124 − (+1)(−0.059) = +0.182 eV.

E_defect − E_perfect = −1114.9870 − (−1121.1980) = 6.211 eV.

With the second sampling of k the same atoms gave this.

```
   1 F= -.11127236E+04 E0= -.11127236E+04  d E =-.408694E-12
```

There the difference is −1112.7236 − (−1118.8398) = 6.116 eV. The error bar is √(0.095² + 0.065² + 0.006²), which is rounded to 0.12 eV.

Against the pure elements, with E_F = 0, E_f = 6.211 + (0.182) + (−30.975) − (−22.533) + (+1)(2.475) = 0.43 ± 0.12 eV. It becomes 0.43 + (−3.05) − (−2.02) = −0.61 eV when Cl-rich and 0.43 + (−1.44) − (−0.92) = −0.10 eV when Cl-poor.

##### Charge 0

VASP printed this energy after each step of the relaxation, in eV, and then these last iterations.

```
   1 F= -.11108772E+04 E0= -.11108772E+04  d E =-.106763E-08  mag=     1.0001
   1 F= -.11107761E+04 E0= -.11107761E+04  d E =-.111078E+04  mag=     1.0000
   2 F= -.11111640E+04 E0= -.11111640E+04  d E =-.111116E+04  mag=     1.0000
   3 F= -.11108594E+04 E0= -.11108594E+04  d E =-.111086E+04  mag=     1.0000
   4 F= -.11112820E+04 E0= -.11112820E+04  d E =-.111128E+04  mag=     1.0000
   5 F= -.11111164E+04 E0= -.11111164E+04  d E =-.111112E+04  mag=     1.0000
   6 F= -.11113264E+04 E0= -.11113264E+04  d E =-.111133E+04  mag=     1.0000
   7 F= -.11112738E+04 E0= -.11112738E+04  d E =-.111127E+04  mag=     1.0000
   8 F= -.11113487E+04 E0= -.11113487E+04  d E =-.111135E+04  mag=     1.0000
   9 F= -.11113206E+04 E0= -.11113206E+04  d E =-.111132E+04  mag=     1.0000
  10 F= -.11113551E+04 E0= -.11113551E+04  d E =-.111136E+04  mag=     1.0000
  11 F= -.11113510E+04 E0= -.11113510E+04  d E =-.111135E+04  mag=     1.0000
  12 F= -.11113560E+04 E0= -.11113560E+04  d E =-.111136E+04  mag=     1.0000
  13 F= -.11113460E+04 E0= -.11113460E+04  d E =-.111135E+04  mag=     1.0000
  14 F= -.11113573E+04 E0= -.11113573E+04  d E =-.111136E+04  mag=     1.0000
  15 F= -.11113325E+04 E0= -.11113325E+04  d E =-.111133E+04  mag=     1.0000
  16 F= -.11113578E+04 E0= -.11113578E+04  d E =-.111136E+04  mag=     1.0000
  17 F= -.11113564E+04 E0= -.11113564E+04  d E =-.111136E+04  mag=     1.0000
   1 F= -.11113564E+04 E0= -.11113564E+04  d E =-.549620E-09  mag=     1.0000

       N       E                     dE             d eps       ncg     rms          rms(c)
DAV:   1    -0.111135635540E+04   -0.11114E+04   -0.21042E-04   512   0.119E-01    0.155E-02
DAV:   2    -0.111135638398E+04   -0.28578E-04   -0.38485E-04   496   0.380E-02    0.331E-02
DAV:   3    -0.111135638312E+04    0.86399E-06   -0.45706E-05   416   0.164E-02    0.305E-02
DAV:   4    -0.111135638573E+04   -0.26108E-05   -0.10692E-05   416   0.774E-03
   1 F= -.11113564E+04 E0= -.11113564E+04  d E =-.549620E-09  mag=     1.0000

  free  energy   TOTEN  =     -1111.35638573 eV
  energy  without entropy=    -1111.35638573  energy(sigma->0) =    -1111.35638573
```

It started from PET-OMat's structure, with the bonds round one or two ions bent to hold the extra charge, slightly shaken. In 19 steps F fell by 0.48 eV, E0 ended at −1111.3564 eV, and the largest force ended at 0.237 eV/Å. The cell's moment is 1.00 μB. The relaxation and the second sampling of k took 20 min of wall time on 16 CPU cores.

Its atoms are H 1 to 60, Cl 61 to 72, Zr 73 and Tb 74 to 96. These are the relaxed atoms nearest to the defect, and any others that moved far or hold much spin, with the moments that VASP found in their spheres.

| Atom | From the defect (Å) | Offset x, y, z (Å) | Moved (Å) | Moment (μB) |
|---|---|---|---|---|
| Zr73 (the defect's) | 0.00 | 0.00 0.00 0.00 | 0.11 | 0.08 |
| H34 | 1.97 | 0.96 1.65 −0.48 | 0.09 | 0.00 |
| H36 | 2.03 | −0.69 1.59 1.05 | 0.22 | 0.00 |
| H44 | 2.04 | −2.01 −0.11 0.34 | 0.18 | 0.00 |
| H16 | 2.05 | 1.75 0.23 1.04 | 0.25 | 0.00 |
| H24 | 2.05 | 0.92 −1.80 0.36 | 0.19 | 0.00 |
| H32 | 2.10 | −0.14 −0.34 2.06 | 0.22 | 0.00 |
| H33 | 2.11 | −0.04 −0.06 −2.11 | 0.13 | 0.00 |
| H35 | 2.20 | −1.15 1.62 −0.96 | 0.15 | 0.00 |
| H15 | 2.21 | 1.98 −0.20 −0.96 | 0.18 | 0.00 |
| H55 | 2.23 | −1.02 −1.76 −0.93 | 0.15 | 0.00 |
| H56 | 2.94 | −1.36 −2.35 1.12 | 0.21 | 0.00 |
| Tb92 | 3.58 | −0.02 3.58 0.05 | 0.07 | 0.06 |
| Tb85 | 3.59 | 3.13 1.76 0.05 | 0.06 | 0.08 |

VASP's levels round the last filled one were these, in eV.

```
 spin component 1
 k-point     1 :       0.2300   -0.1880    0.0830
  band No.  band energies     occupation
    177       0.3994      1.00000
    178       0.7632      1.00000
    179       0.8376      1.00000
    180       1.5997      1.00000
    181       1.9506      1.00000
    182       3.5427      1.00000
    183       3.8039      0.00000
    184       4.4876      0.00000
    185       4.5571      0.00000
    186       4.6253      0.00000
    187       4.6919      0.00000
    188       4.7913      0.00000
 spin component 2
 k-point     1 :       0.2300   -0.1880    0.0830
  band No.  band energies     occupation
    176       0.3265      1.00000
    177       0.4095      1.00000
    178       0.7813      1.00000
    179       0.8519      1.00000
    180       1.6100      1.00000
    181       1.9602      1.00000
    182       3.7069      0.00000
    183       3.8441      0.00000
    184       4.5389      0.00000
    185       4.6072      0.00000
    186       4.6628      0.00000
    187       4.7621      0.00000
```

The mean potential at the atoms differs from the perfect cell's so that −0.043 eV is added to each, and the perfect cell's highest filled level, 1.876 eV, is taken away. The shares are from VASP's projections on the atoms.

| Spin | Band | Level (eV) | Filling | Atoms spanned | Largest shares |
|---|---|---|---|---|---|
| up | 182 | 1.62 | 1.00 | 15.2 | Tb85 12%, Zr73 11%, Tb92 9% |
| up | 183 | 1.89 | 0.00 | 12.3 | Zr73 19%, Tb92 11%, Tb81 9% |
| down | 181 | 0.04 | 1.00 | 63.8 | H57 3%, H47 3%, H7 3% |
| down | 182 | 1.79 | 0.00 | 16.4 | Tb85 11%, Zr73 9%, Tb92 8% |

The orbital that holds the electron, or part of it, spans 15.2 atoms and lies near the conduction band's edge, so the electron has gone to the band. From this start the defect doesn't localise that carrier, so this isn't counted as a charge state of its own. The carrier is taken as free, which leaves out any weaker binding.

##### Its transition levels

Only charge +1 counts as a state of its own, so no level is found.

### All the dopants' energies

| Dopant | Charge | Cl-rich (eV) | Cl-poor (eV) | Error bar (eV) |
|---|---|---|---|---|
| Cd-on-Tb substitute | −1 | 2.19 | 3.80 | 0.13 |
| S-on-Cl substitute | −1 | 1.81 | 2.29 | 0.16 |
| Zr-on-Tb substitute | +1 | −0.61 | −0.10 | 0.12 |

These are for a Fermi level at the valence band's top. A value that stays negative at the crystal's own Fermi level means that the dopant would alloy with it, or form a compound that wasn't counted.

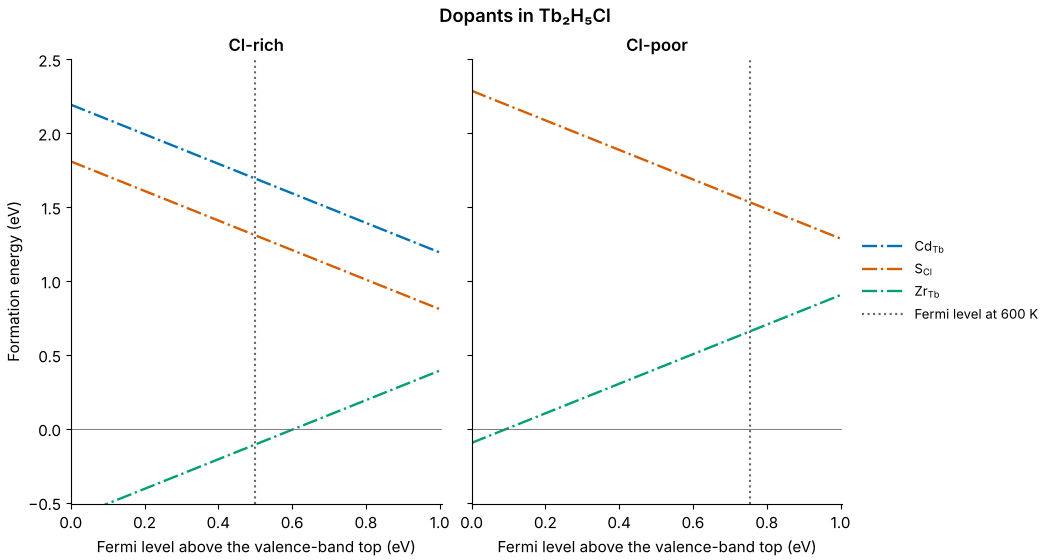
Each dopant's formation energy against the Fermi level, in the lowest of the charge states that gave an energy, under Cl-rich and Cl-poor conditions. A line's slope is the charge, and a dot is a transition level. Each dopant is as rich as its element and the binaries that were calculated allow, and its subscript is the site that it takes, or i between the sites. The dotted line is the Fermi level at which the undoped crystal is neutral at 600 K. Lines above 2.5 eV or below −0.5 eV are cut off.

| Dopant | Transition levels (eV above the valence band's top) |
|---|---|
| Cd-on-Tb substitute | −1 throughout, of the charges tried |
| S-on-Cl substitute | −1 throughout, of the charges tried |
| Zr-on-Tb substitute | +1 throughout, of the charges tried |

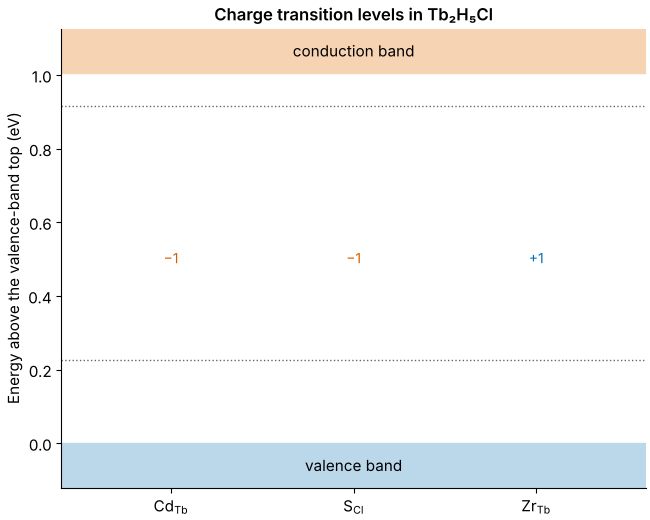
Each dopant's transition levels in the gap, as black bars, with the charge that it takes for a Fermi level between them. Only some charges were tried, so a level can be missing, most of all for a dear defect. One without a bar keeps one of those charges across the gap, and a range too narrow for a label has none. The band edges are HSE06's, and the dotted lines are those of r²SCAN+rVV10.

### What doping would give

For each dopant the neutrality of the crystal was solved again, with 1.0×10¹⁸ of its atoms per cm³ put in whether or not they would dissolve. The native defects reach equilibrium with them at 600 K, and all are then frozen and cooled to 300 K. Where native defects are cheap they take up a dopant's charge, and the carriers stay near the undoped crystal's, which has 2.4×10⁶ holes and 2.1×10¹⁶ electrons per cm³ when Cl-rich and 1.4×10⁴ holes and 3.6×10¹⁸ electrons per cm³ when Cl-poor.

| Dopant | Condition | Fermi level at 600 K (eV) | Commonest native defect (cm⁻³) | Fermi level at 300 K (eV) | Free holes (cm⁻³) | Free electrons (cm⁻³) | Self-trapped carriers (cm⁻³) | The sought free carrier, middle 68% of 150 draws from the error bars |
|---|---|---|---|---|---|---|---|---|
| Cd-on-Tb substitute | Cl-rich | 0.31 | H vacancy, 8.3×10¹⁷ | 0.13 | 1.7×10¹⁷ | 3.0×10⁵ | not calculated | holes, 6.3×10⁵ to 9.7×10¹⁷ |
| Cd-on-Tb substitute | Cl-poor | 0.75 | H vacancy, 4.1×10¹⁸ | 0.90 | 1.6×10⁴ | 3.1×10¹⁸ | not calculated | holes, 1.1×10³ to 9.8×10⁶ |
| S-on-Cl substitute | Cl-rich | 0.31 | H vacancy, 8.3×10¹⁷ | 0.13 | 1.7×10¹⁷ | 3.0×10⁵ | not calculated | holes, 6.3×10⁵ to 9.7×10¹⁷ |
| S-on-Cl substitute | Cl-poor | 0.75 | H vacancy, 4.1×10¹⁸ | 0.90 | 1.6×10⁴ | 3.1×10¹⁸ | not calculated | holes, 1.1×10³ to 9.8×10⁶ |
| Zr-on-Tb substitute | Cl-rich | 0.69 | H-on-Cl antisite, 1.1×10¹⁶ | 0.87 | 5.1×10⁴ | 1.0×10¹⁸ | not calculated | electrons, 1.0×10¹⁸ to 1.1×10¹⁸ |
| Zr-on-Tb substitute | Cl-poor | 0.76 | H vacancy, 3.1×10¹⁸ | 0.91 | 1.2×10⁴ | 4.1×10¹⁸ | not calculated | electrons, 1.0×10¹⁸ to 4.6×10¹⁹ |

### Limits

Each dopant was tried on one site, from one start for each charge. One that would rather sit elsewhere, or pair with a native defect, could compensate itself, and that wasn't tested. The error bars leave out the cell's size and the functional.
